# Simulated properties of Zn4HI7, polymorph S14

The nominal charges in Zn4HI7 are Zn +2, H -1 and I -1. A structure search gave the polymorphs and their orderings their names. “The learned potential” is the interatomic potential of that search. These logs supplement a report on the compound, whose other calculations supply the inputs that aren't derived here.

S14, an ordered state, as relaxed in r²SCAN+rVV10 with no U, in fractional coordinates:
P1; a 5.217, b 7.467, c 22.484, α 83.2, β 83.4, γ 69.7
Zn 0.261 0.054 0.991
Zn 0.216 0.454 0.729
Zn 0.836 0.619 0.259
Zn 0.281 0.381 0.499
Zn 0.725 0.263 0.862
Zn 0.296 0.829 0.131
Zn 0.664 0.482 0.631
Zn 0.903 0.412 0.402
H 0.484 0.379 0.680
H 0.048 0.488 0.451
I 0.509 0.714 0.358
I 0.616 0.948 0.899
I 0.416 0.137 0.089
I 0.332 0.571 0.825
I 0.683 0.516 0.166
I 0.867 0.364 0.957
I 0.141 0.745 0.034
I 0.072 0.152 0.768
I 0.949 0.932 0.225
I 0.101 0.202 0.593
I 0.405 0.661 0.536
I 0.718 0.135 0.447
I 0.217 0.312 0.303
I 0.809 0.731 0.681
Zn has 4 H/I at 1.65–2.65 Å.
By those neighbours, the Zn polyhedra share corners and edges with one another and form sheets. All the bonds between cations and anions together form sheets.

A calculation below may use another cell or other axes, or relax the structure again.

## Thermal expansion and heat capacity of polymorph S14

The phonons here are calculated in the learned interatomic potential that was used for the structure search.

A harmonic crystal doesn't expand. A real one does because its frequencies change with strain, so that straining it can lower the phonons' free energy at the cost of some elastic energy. Two routes are taken. The first expands to first order about the static structure, which gives every direction. The second finds the least of the free energy over several volumes, which also gives the bulk modulus against temperature, but it keeps the static shape of the cell at each volume. Neither includes the change of frequency that the phonons' own amplitudes bring.

### Polymorph S14

The structure (P1, 24 atoms) was taken from DFT and relaxed again in the learned potential, since phonons need a structure at rest in the forces that are used. Its volume went from 33.892 to 33.414 Å³ per atom, a change of −1.4%, and the furthest that an atom moved within the cell was 0.042 Å. The conventional cell is then a = 5.219, b = 7.393 and c = 22.400 Å, with α = 83.4°, β = 83.4° and γ = 69.6°.

The force constants come from moving each of the 24 atoms of the primitive cell by ±0.02 Å along three axes, in a supercell of 240 atoms whose shortest repeat is 19.6 Å. On a mesh of 16×12×4 wave vectors, which avoids Γ, the frequencies reach 52.78 THz and average 5.38 THz. As interpolated, the lowest is imaginary, at 0.05i THz, and the 0.02% of the modes that are imaginary or under 0.1 THz are left out of every sum.

The mesh's modes are spread as follows, per atom of the crystal. Each mode is divided among the elements by their shares of its kinetic energy.

| Frequency (THz) | All | H | Zn | I |
| --- | --- | --- | --- | --- |
| 0.00 to 1.76 | 1.0205 | 0.0006 | 0.2026 | 0.8173 |
| 1.76 to 3.52 | 0.5758 | 0.0008 | 0.1319 | 0.4432 |
| 3.52 to 5.28 | 0.6826 | 0.0015 | 0.3227 | 0.3584 |
| 5.28 to 7.04 | 0.4707 | 0.0002 | 0.3401 | 0.1305 |
| 12.32 to 14.08 | 0.0027 | 0.0027 | 0.0000 | 0.0000 |
| 14.08 to 15.84 | 0.0806 | 0.0801 | 0.0001 | 0.0004 |
| 26.39 to 28.15 | 0.0833 | 0.0813 | 0.0020 | 0.0000 |
| 51.03 to 52.79 | 0.0833 | 0.0828 | 0.0005 | 0.0000 |

#### Heat capacity and entropy

With x = hν/kT, a mode adds k·x²eˣ/(eˣ − 1)² to the heat capacity, k[x/(eˣ − 1) − ln(1 − e⁻ˣ)] to the entropy, and hν/2 + kT ln(1 − e⁻ˣ) to the free energy. These are averaged over the mesh, and given per atom. The mean square frequency is 113.64 THz², which corresponds to a Debye temperature of (h/k)·√(5⟨ν²⟩/3) = 660 K.

| T (K) | Free energy (meV) | Energy (meV) | Entropy (k) | Cv (k) | Cv (J/(g K)) |
| --- | --- | --- | --- | --- | --- |
| 0 | 33.39 | 33.39 | 0.0000 | 0.0000 | 0.0000 |
| 30 | 32.82 | 34.46 | 0.6349 | 0.9961 | 0.0864 |
| 40 | 32.13 | 35.45 | 0.9635 | 1.2921 | 0.1120 |
| 50 | 31.16 | 36.67 | 1.2789 | 1.5369 | 0.1332 |
| 75 | 27.62 | 40.50 | 1.9931 | 1.9790 | 0.1716 |
| 100 | 22.65 | 45.07 | 2.6018 | 2.2430 | 0.1945 |
| 125 | 16.47 | 50.09 | 3.1210 | 2.4044 | 0.2084 |
| 150 | 9.25 | 55.39 | 3.5693 | 2.5093 | 0.2175 |
| 200 | −7.79 | 66.50 | 4.3103 | 2.6349 | 0.2284 |
| 250 | −27.68 | 78.02 | 4.9066 | 2.7074 | 0.2347 |
| 300 | −49.93 | 89.80 | 5.4048 | 2.7555 | 0.2389 |
| 350 | −74.16 | 101.75 | 5.8323 | 2.7905 | 0.2419 |
| 400 | −100.11 | 113.83 | 6.2067 | 2.8175 | 0.2443 |
| 450 | −127.58 | 126.02 | 6.5399 | 2.8393 | 0.2462 |
| 500 | −156.42 | 138.29 | 6.8400 | 2.8575 | 0.2477 |
| 600 | −217.68 | 163.05 | 7.3637 | 2.8861 | 0.2502 |
| 700 | −283.11 | 188.01 | 7.8102 | 2.9074 | 0.2521 |
| 800 | −352.13 | 213.14 | 8.1996 | 2.9236 | 0.2535 |
| 900 | −424.30 | 238.39 | 8.5447 | 2.9362 | 0.2546 |
| 1000 | −499.29 | 263.74 | 8.8546 | 2.9460 | 0.2554 |

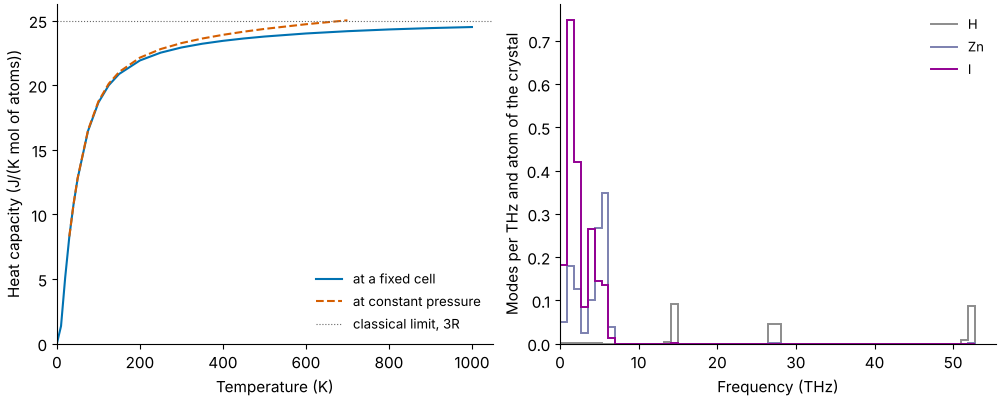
The lattice's heat capacity in S14 (left), and the density of the phonons from which it comes, divided among the elements by their shares of each mode's kinetic energy (right). The curve at constant pressure ends before the strain from warming passes 1.7% in the mean or 3% in one direction.

#### Stiffness

The cell was strained by ±0.6% in each of the six Voigt directions, with shears as engineering strains, and its atoms were relaxed each time. x, y and z are the Cartesian axes in which the conventional cell's unit vectors are a = (1.000, 0.000, 0.000), b = (0.349, 0.937, 0.001), c = (0.115, 0.080, 0.990). Stresses are in GPa, and positive in tension.

| Strain | xx | yy | zz | yz | xz | xy | Energy (meV/atom) | Largest shift (Å) |
| --- | --- | --- | --- | --- | --- | --- | --- | --- |
| +xx | 0.090 | 0.039 | 0.087 | −0.001 | 0.002 | 0.002 | 0.058 | 0.013 |
| −xx | −0.092 | −0.042 | −0.090 | 0.001 | −0.001 | −0.001 | 0.059 | 0.013 |
| +yy | 0.039 | 0.102 | 0.040 | 0.005 | 0.001 | 0.001 | 0.067 | 0.019 |
| −yy | −0.042 | −0.112 | −0.042 | −0.004 | −0.001 | −0.001 | 0.071 | 0.020 |
| +zz | 0.086 | 0.039 | 0.169 | −0.028 | −0.004 | 0.003 | 0.106 | 0.025 |
| −zz | −0.091 | −0.042 | −0.173 | 0.028 | 0.004 | −0.003 | 0.108 | 0.026 |
| +yz | −0.002 | 0.004 | −0.029 | 0.025 | 0.003 | 0.001 | 0.017 | 0.020 |
| −yz | 0.001 | −0.005 | 0.029 | −0.025 | −0.003 | 0.000 | 0.018 | 0.019 |
| +xz | 0.001 | 0.001 | −0.004 | 0.003 | 0.092 | −0.004 | 0.060 | 0.010 |
| −xz | −0.002 | −0.001 | 0.002 | −0.003 | −0.092 | 0.004 | 0.059 | 0.010 |
| +xy | 0.001 | 0.000 | 0.001 | 0.000 | −0.004 | 0.040 | 0.027 | 0.014 |
| −xy | −0.002 | −0.002 | −0.004 | −0.001 | 0.004 | −0.040 | 0.027 | 0.014 |

Each column of the stiffness is the difference between two such stresses over 0.012. So C₁₁ = (0.090 − (−0.092))/0.012 = 15.1 GPa. Making the matrix symmetric and giving it the relaxed structure's symmetry changes no entry by more than 0.2 GPa.

| C (GPa) | xx | yy | zz | yz | xz | xy |
| --- | --- | --- | --- | --- | --- | --- |
| xx | 15.1 | 6.8 | 14.7 | −0.2 | 0.3 | 0.3 |
| yy | 6.8 | 17.9 | 6.8 | 0.7 | 0.2 | 0.2 |
| zz | 14.7 | 6.8 | 28.5 | −4.7 | −0.6 | 0.4 |
| yz | −0.2 | 0.7 | −4.7 | 4.2 | 0.4 | 0.1 |
| xz | 0.3 | 0.2 | −0.6 | 0.4 | 15.3 | −0.7 |
| xy | 0.3 | 0.2 | 0.4 | 0.1 | −0.7 | 6.6 |

Its least eigenvalue is 2.0 GPa, so it resists every strain. Its inverse is the compliance S, and one over the sum of S's upper left nine entries is the static bulk modulus under even pressure, 11.5 GPa.

#### Grüneisen parameters

The force constants were calculated again in each of the twelve strained cells. A mode with eigenvector e and angular frequency ω then has γᵢ = −⟨e|∂D/∂εᵢ|e⟩/(2ω²) = −∂ln ω/∂εᵢ, where D is the dynamical matrix, and its volume parameter is the mean of γ along x, y and z. The optical modes at Γ are these. Modes within 0.005 THz share their mean. No separate long-range electric term is added to the phonons, so the splitting of longitudinal from transverse optical modes is missing at Γ and rough near it.

| Mode | THz | Mostly | γ xx | γ yy | γ zz | γ volume |
| --- | --- | --- | --- | --- | --- | --- |
| 4 | 0.46 | I 78% | 2.57 | 4.95 | 0.39 | 2.63 |
| 5 | 0.49 | I 79% | 2.33 | 4.08 | 0.72 | 2.38 |
| 6 | 0.75 | I 76% | 1.34 | 0.65 | 2.16 | 1.38 |
| 7 | 0.79 | I 79% | 1.15 | 0.56 | 1.63 | 1.11 |
| 8 | 0.98 | I 79% | 1.93 | 2.63 | 0.59 | 1.72 |
| 9 | 1.03 | I 80% | 1.43 | 1.17 | 2.15 | 1.58 |
| 10 | 1.12 | I 82% | 1.48 | 0.35 | 1.30 | 1.04 |
| 11 | 1.15 | I 75% | 1.39 | 1.64 | 0.53 | 1.19 |
| 12 | 1.35 | I 87% | 1.54 | 0.82 | 1.70 | 1.35 |
| 13 | 1.36 | I 80% | 0.51 | 0.43 | 1.01 | 0.65 |
| 14 | 1.43 | I 88% | 1.14 | 0.79 | 1.56 | 1.16 |
| 15 | 1.49 | I 81% | 1.09 | 0.42 | 1.07 | 0.86 |
| 16 | 1.53 | I 74% | 0.71 | 0.70 | 0.77 | 0.73 |
| 17 | 1.58 | I 75% | 0.70 | 0.74 | 0.68 | 0.71 |
| 18 | 1.59 | I 86% | 1.32 | 0.93 | 1.36 | 1.20 |
| 19 | 1.66 | I 85% | 1.02 | 0.63 | 0.86 | 0.84 |
| 20 | 1.70 | I 77% | 0.67 | 0.57 | 1.03 | 0.75 |
| 21 | 1.71 | I 90% | 1.63 | 1.32 | 1.19 | 1.38 |
| 22 | 1.74 | I 91% | 1.41 | 0.94 | 1.43 | 1.26 |
| 23 | 1.76 | I 71% | 0.52 | 0.44 | 0.77 | 0.58 |
| 24 | 1.78 | I 79% | 0.54 | 0.26 | 0.79 | 0.53 |
| 25 | 1.81 | I 84% | 0.71 | 0.23 | 1.21 | 0.71 |
| 26 | 1.86 | I 86% | 1.16 | 0.96 | 0.97 | 1.03 |
| 27 | 1.94 | I 82% | 0.96 | 0.67 | 1.17 | 0.93 |
| 28 | 1.95 | I 75% | 0.57 | 0.11 | 0.76 | 0.48 |
| 29 | 1.99 | I 78% | 0.71 | 0.37 | 0.81 | 0.63 |
| 30 | 2.01 | I 89% | 0.92 | 0.39 | 1.50 | 0.94 |
| 31 | 2.07 | I 73% | 0.54 | 0.57 | 0.71 | 0.60 |
| 32 | 2.07 | I 68% | 0.54 | 0.57 | 0.71 | 0.60 |
| 33 | 2.23 | I 68% | 0.31 | 0.62 | 0.04 | 0.32 |
| 34 | 2.28 | I 68% | 0.22 | 0.13 | 0.59 | 0.31 |
| 35 | 2.31 | I 69% | 0.17 | 0.41 | −0.14 | 0.15 |
| 36 | 2.44 | I 74% | 0.19 | 0.53 | −0.20 | 0.18 |
| 37 | 2.92 | I 72% | 0.28 | 0.28 | 0.27 | 0.27 |
| 38 | 2.93 | I 72% | 0.28 | 0.54 | 0.15 | 0.32 |
| 39 | 3.53 | I 98% | 0.53 | 0.63 | 0.70 | 0.62 |
| 40 | 3.71 | I 97% | 0.56 | 0.69 | 0.85 | 0.70 |
| 41 | 3.80 | I 92% | 0.33 | 0.38 | 0.70 | 0.47 |
| 42 | 3.96 | I 95% | 0.27 | 0.42 | 0.66 | 0.45 |
| 43 | 4.04 | I 63% | −0.01 | 0.46 | 0.43 | 0.29 |
| 44 | 4.09 | Zn 53% | 0.12 | 0.61 | 0.98 | 0.57 |
| 45 | 4.15 | I 57% | 0.03 | 0.47 | 0.66 | 0.38 |
| 46 | 4.24 | Zn 54% | 0.37 | 0.46 | 0.98 | 0.60 |
| 47 | 4.53 | Zn 56% | −0.05 | 0.67 | 1.21 | 0.61 |
| 48 | 4.72 | Zn 66% | 0.61 | 0.44 | 0.37 | 0.47 |
| 49 | 4.78 | Zn 60% | 0.26 | 0.51 | 0.69 | 0.49 |
| 50 | 4.92 | Zn 67% | 0.02 | 0.27 | 0.48 | 0.25 |
| 51 | 4.95 | Zn 63% | −0.13 | 0.38 | 0.90 | 0.38 |
| 52 | 4.97 | Zn 63% | 0.31 | 0.30 | 0.68 | 0.43 |
| 53 | 5.06 | Zn 66% | 0.11 | 0.37 | 0.93 | 0.47 |
| 54 | 5.16 | Zn 65% | 0.75 | 0.32 | 0.84 | 0.64 |
| 55 | 5.30 | Zn 67% | 0.64 | 0.36 | 0.67 | 0.56 |
| 56 | 5.43 | Zn 68% | 0.52 | 0.33 | 1.06 | 0.64 |
| 57 | 5.49 | Zn 70% | 0.56 | 0.26 | 0.74 | 0.52 |
| 58 | 5.59 | Zn 73% | 0.68 | 0.21 | 0.32 | 0.40 |
| 59 | 5.64 | Zn 72% | 0.52 | 0.14 | 0.29 | 0.32 |
| 60 | 5.69 | Zn 72% | 0.55 | 0.29 | 0.57 | 0.47 |
| 61 | 5.73 | Zn 71% | 0.50 | 0.38 | 0.37 | 0.42 |
| 62 | 5.81 | Zn 73% | 0.50 | 0.30 | 0.34 | 0.38 |
| 63 | 5.96 | Zn 74% | 0.48 | 0.27 | 0.49 | 0.42 |
| 64 | 6.09 | Zn 76% | 0.42 | 0.31 | 0.43 | 0.39 |
| 65 | 6.18 | Zn 76% | 0.49 | 0.10 | 0.89 | 0.49 |
| 66 | 6.23 | Zn 74% | 0.41 | 0.40 | 0.43 | 0.41 |
| 67 | 14.15 | H 99% | −0.60 | 0.03 | −0.43 | −0.33 |
| 68 | 14.51 | H 99% | −0.69 | −0.07 | −0.63 | −0.47 |
| 69 | 26.92 | H 98% | 1.30 | 0.20 | 0.81 | 0.77 |
| 70 | 27.47 | H 97% | 1.36 | 0.27 | 0.98 | 0.87 |
| 71 | 52.04 | H 99% | 0.41 | 0.09 | 0.40 | 0.30 |
| 72 | 52.66 | H 99% | 0.29 | 0.04 | 0.30 | 0.21 |

Over the whole mesh, with the branches numbered by frequency at each wave vector:

| Branch | Range (THz) | Mean γ | Its standard deviation | Heat capacity at 300 K (k) | Mostly |
| --- | --- | --- | --- | --- | --- |
| 1 | 0.05i to 0.76 | 1.61 | 2.07 | 0.986 | I 78% |
| 2 | 0.11 to 0.81 | 1.65 | 1.25 | 0.999 | I 78% |
| 3 | 0.20 to 0.86 | 1.79 | 0.99 | 0.999 | I 78% |
| 4 | 0.38 to 0.91 | 1.74 | 0.88 | 0.999 | I 78% |
| 5 | 0.51 to 0.96 | 1.63 | 0.83 | 0.999 | I 79% |
| 6 | 0.63 to 1.02 | 1.66 | 0.73 | 0.998 | I 79% |
| 7 | 0.70 to 1.08 | 1.63 | 0.66 | 0.998 | I 80% |
| 8 | 0.87 to 1.11 | 1.59 | 0.50 | 0.998 | I 81% |
| 9 | 0.94 to 1.19 | 1.46 | 0.38 | 0.997 | I 81% |
| 10 | 1.08 to 1.22 | 1.27 | 0.25 | 0.997 | I 81% |
| 11 | 1.15 to 1.29 | 1.20 | 0.26 | 0.997 | I 83% |
| 12 | 1.19 to 1.35 | 1.08 | 0.28 | 0.997 | I 83% |
| 13 | 1.24 to 1.40 | 0.93 | 0.25 | 0.996 | I 82% |
| 14 | 1.29 to 1.44 | 0.74 | 0.33 | 0.996 | I 81% |
| 15 | 1.33 to 1.49 | 0.90 | 0.22 | 0.996 | I 81% |
| 16 | 1.37 to 1.53 | 0.84 | 0.18 | 0.996 | I 81% |
| 17 | 1.40 to 1.58 | 0.87 | 0.17 | 0.995 | I 81% |
| 18 | 1.42 to 1.63 | 0.95 | 0.21 | 0.995 | I 82% |
| 19 | 1.45 to 1.66 | 0.90 | 0.20 | 0.995 | I 81% |
| 20 | 1.47 to 1.70 | 0.86 | 0.20 | 0.995 | I 80% |
| 21 | 1.51 to 1.73 | 0.85 | 0.20 | 0.995 | I 80% |
| 22 | 1.56 to 1.75 | 0.80 | 0.22 | 0.994 | I 79% |
| 23 | 1.61 to 1.77 | 0.71 | 0.21 | 0.994 | I 77% |
| 24 | 1.65 to 1.80 | 0.79 | 0.21 | 0.994 | I 78% |
| 25 | 1.70 to 1.83 | 0.84 | 0.20 | 0.993 | I 81% |
| 26 | 1.72 to 1.87 | 0.96 | 0.19 | 0.993 | I 81% |
| 27 | 1.80 to 1.93 | 0.70 | 0.14 | 0.993 | I 77% |
| 28 | 1.84 to 1.98 | 0.62 | 0.13 | 0.992 | I 75% |
| 29 | 1.92 to 2.07 | 0.56 | 0.16 | 0.992 | I 75% |
| 30 | 1.98 to 2.12 | 0.70 | 0.13 | 0.991 | I 79% |
| 31 | 2.04 to 2.17 | 0.69 | 0.12 | 0.990 | I 80% |
| 32 | 2.09 to 2.24 | 0.72 | 0.13 | 0.990 | I 80% |
| 33 | 2.20 to 2.29 | 0.38 | 0.16 | 0.989 | I 73% |
| 34 | 2.27 to 2.35 | 0.43 | 0.11 | 0.989 | I 74% |
| 35 | 2.31 to 2.38 | 0.30 | 0.08 | 0.988 | I 71% |
| 36 | 2.44 to 2.52 | 0.31 | 0.07 | 0.987 | I 76% |
| 37 | 2.85 to 2.92 | 0.23 | 0.02 | 0.983 | I 75% |
| 38 | 2.90 to 2.94 | 0.28 | 0.03 | 0.982 | I 73% |
| 39 | 3.49 to 3.57 | 0.54 | 0.05 | 0.974 | I 96% |
| 40 | 3.62 to 3.73 | 0.57 | 0.06 | 0.971 | I 95% |
| 41 | 3.73 to 3.83 | 0.52 | 0.03 | 0.970 | I 94% |
| 42 | 3.92 to 3.98 | 0.50 | 0.04 | 0.967 | I 95% |
| 43 | 4.02 to 4.17 | 0.48 | 0.07 | 0.965 | I 50% |
| 44 | 4.06 to 4.20 | 0.46 | 0.07 | 0.964 | I 56% |
| 45 | 4.14 to 4.23 | 0.47 | 0.07 | 0.963 | I 53% |
| 46 | 4.22 to 4.25 | 0.56 | 0.07 | 0.963 | Zn 51% |
| 47 | 4.53 to 4.63 | 0.56 | 0.03 | 0.956 | Zn 60% |
| 48 | 4.70 to 4.77 | 0.43 | 0.02 | 0.954 | Zn 64% |
| 49 | 4.72 to 4.86 | 0.45 | 0.03 | 0.952 | Zn 65% |
| 50 | 4.90 to 4.97 | 0.36 | 0.08 | 0.950 | Zn 66% |
| 51 | 4.94 to 5.05 | 0.23 | 0.09 | 0.948 | Zn 66% |
| 52 | 4.96 to 5.11 | 0.39 | 0.08 | 0.947 | Zn 65% |
| 53 | 4.99 to 5.15 | 0.46 | 0.05 | 0.946 | Zn 66% |
| 54 | 5.08 to 5.25 | 0.53 | 0.05 | 0.945 | Zn 66% |
| 55 | 5.16 to 5.34 | 0.55 | 0.06 | 0.943 | Zn 67% |
| 56 | 5.29 to 5.44 | 0.51 | 0.09 | 0.941 | Zn 69% |
| 57 | 5.38 to 5.50 | 0.49 | 0.09 | 0.939 | Zn 70% |
| 58 | 5.44 to 5.59 | 0.44 | 0.04 | 0.938 | Zn 71% |
| 59 | 5.53 to 5.65 | 0.46 | 0.04 | 0.936 | Zn 72% |
| 60 | 5.60 to 5.70 | 0.49 | 0.04 | 0.935 | Zn 72% |
| 61 | 5.70 to 5.83 | 0.48 | 0.03 | 0.933 | Zn 73% |
| 62 | 5.75 to 5.98 | 0.49 | 0.06 | 0.931 | Zn 72% |
| 63 | 5.85 to 6.10 | 0.46 | 0.07 | 0.928 | Zn 74% |
| 64 | 5.88 to 6.22 | 0.47 | 0.05 | 0.926 | Zn 74% |
| 65 | 5.98 to 6.27 | 0.43 | 0.03 | 0.924 | Zn 74% |
| 66 | 6.11 to 6.53 | 0.46 | 0.04 | 0.921 | Zn 75% |
| 67 | 14.05 to 14.28 | −0.32 | 0.01 | 0.662 | H 99% |
| 68 | 14.40 to 14.67 | −0.45 | 0.01 | 0.648 | H 99% |
| 69 | 26.74 to 27.02 | 0.78 | 0.01 | 0.258 | H 98% |
| 70 | 27.29 to 27.59 | 0.87 | 0.01 | 0.246 | H 97% |
| 71 | 51.81 to 52.08 | 0.30 | 0.00 | 0.017 | H 99% |
| 72 | 52.42 to 52.78 | 0.21 | 0.00 | 0.016 | H 99% |

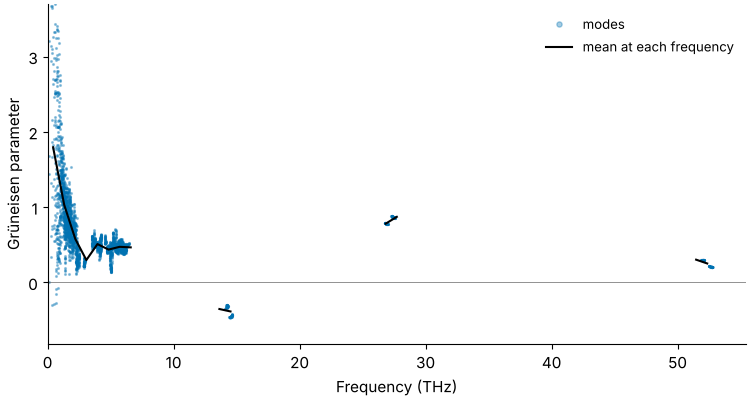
The volume Grüneisen parameters of 2,500 modes of S14 picked at random from the mesh, of which 16 lie outside the plot. A positive one softens as the crystal swells. Modes with a negative one hold 2.2% of the heat capacity at 300 K.

#### Expansion to first order

Warming at a fixed cell builds up a thermal pressure, positive in compression, whose slope with temperature is Σ c·γᵢ/V over the modes, where c is a mode's heat capacity. Letting the cell yield turns that into α = S·Σ c·γ/V. At 300 K, Cv = 2.7555 k per atom and V = 33.414 Å³ per atom, so Cv/V = 1.1386 MPa/K.

| Direction | γ, weighted by heat capacity | Thermal pressure's slope (MPa/K) | α (10⁻⁶/K) |
| --- | --- | --- | --- |
| xx | 0.668 | 0.761 | 23.12 |
| yy | 0.729 | 0.830 | 32.52 |
| zz | 0.802 | 0.913 | 13.09 |
| yz | −0.022 | −0.025 | 4.22 |
| xz | 0.001 | 0.001 | −0.43 |
| xy | 0.004 | 0.004 | −2.11 |

The first three add up to a volume coefficient of 68.7×10⁻⁶/K, and the shears are engineering strains. The tensor's principal values are 12.9, 23.0, 32.9×10⁻⁶/K. Zero-point motion alone swells the static cell by 0.57% in volume. The heat capacity at constant pressure adds T·V·α·C·α, which is 0.0410 k per atom at 300 K.

| T (K) | γ = αBV/Cv | α along a (10⁻⁶/K) | along b | along c | α volume | Volume over the static one (%) | Cp (J/(K mol of atoms)) |
| --- | --- | --- | --- | --- | --- | --- | --- |
| 30 | 1.086 | 17.11 | 19.90 | 1.23 | 38.81 | 0.624 | 8.292 |
| 40 | 0.985 | 19.89 | 22.43 | 2.77 | 45.68 | 0.666 | 10.763 |
| 50 | 0.916 | 21.25 | 24.19 | 4.39 | 50.51 | 0.715 | 12.809 |
| 75 | 0.818 | 22.49 | 26.92 | 7.78 | 58.08 | 0.851 | 16.514 |
| 100 | 0.772 | 22.81 | 28.36 | 9.92 | 62.14 | 1.002 | 18.741 |
| 125 | 0.747 | 22.85 | 29.18 | 11.25 | 64.43 | 1.161 | 20.115 |
| 150 | 0.731 | 22.78 | 29.69 | 12.11 | 65.80 | 1.324 | 21.019 |
| 200 | 0.712 | 22.69 | 30.24 | 13.06 | 67.30 | 1.657 | 22.125 |
| 250 | 0.701 | 22.83 | 30.52 | 13.47 | 68.14 | 1.995 | 22.790 |
| 300 | 0.695 | 23.12 | 30.69 | 13.62 | 68.73 | 2.338 | 23.251 |
| 350 | 0.691 | 23.48 | 30.80 | 13.65 | 69.20 | 2.683 | 23.604 |
| 400 | 0.688 | 23.84 | 30.87 | 13.62 | 69.57 | 3.030 | 23.891 |
| 450 | 0.686 | 24.18 | 30.93 | 13.58 | 69.88 | 3.378 | 24.135 |
| 500 | 0.684 | 24.49 | 30.96 | 13.52 | 70.13 | 3.728 | 24.348 |
| 600 | 0.681 | 25.00 | 31.01 | 13.42 | 70.53 | 4.432 | 24.711 |
| 700 | 0.679 | 25.40 | 31.04 | 13.33 | 70.83 | 5.139 | 25.013 |

Under 30 K the mesh is too coarse for the few modes that count. By 800 K the strain from warming has passed 1.7% in the mean or 3% in one direction, and a theory of first order gives no value.

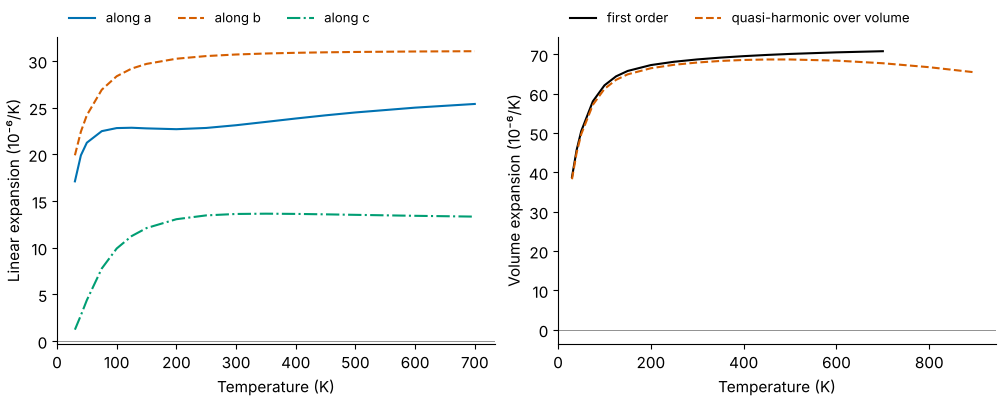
The coefficients of thermal expansion of S14, along the conventional cell's axes to first order (left) and of its volume (right). The first-order curves end before the strain from warming passes 1.7% in the mean or 3% in one direction. The quasi-harmonic curve ends where its least free energy leaves the volumes in the fit, or at 1,000 K.

#### The quasi-harmonic approximation over volume

At each of these volumes the cell's shape and the atoms were relaxed in the static potential, and the phonons were calculated again. Energies are in meV per atom, the static one being measured from the static minimum.

| Change (%) | Volume (Å³/atom) | Static energy | Static pressure (GPa) | Lowest mode (THz) | Mean (THz) | Phonons' free energy at 0 K | 300 K | 600 K | 900 K | In the fit |
| --- | --- | --- | --- | --- | --- | --- | --- | --- | --- | --- |
| −3.5 | 32.245 | 1.63 | 0.467 | 0.01 | 5.467 | 33.91 | −47.89 | −213.85 | −418.64 | yes |
| −2.0 | 32.746 | 0.51 | 0.251 | 0.02i | 5.429 | 33.68 | −48.79 | −215.53 | −421.13 | yes |
| −1.0 | 33.080 | 0.12 | 0.120 | 0.03i | 5.404 | 33.53 | −49.37 | −216.65 | −422.77 | yes |
| 0.0 | 33.414 | 0.00 | 0.000 | 0.05i | 5.382 | 33.39 | −49.93 | −217.68 | −424.30 | yes |
| 1.0 | 33.748 | 0.12 | −0.110 | 0.07i | 5.361 | 33.26 | −50.47 | −218.72 | −425.83 | yes |
| 2.0 | 34.083 | 0.45 | −0.210 | 0.08i | 5.341 | 33.13 | −51.00 | −219.71 | −427.30 | yes |
| 3.5 | 34.584 | 1.32 | −0.341 | 0.10i | 5.314 | 32.97 | −51.70 | −221.04 | −429.25 | yes |
| 5.0 | 35.085 | 2.56 | −0.452 | 0.11i | 5.290 | 32.81 | −52.42 | −222.41 | −431.29 | yes |
| 7.0 | 35.753 | 4.71 | −0.570 | 0.14i | 5.262 | 32.64 | −53.24 | −223.97 | −433.58 | yes |
| 9.5 | 36.589 | 7.67 | −0.601 | 0.11i | 5.255 | 32.60 | −53.55 | −224.56 | −434.46 | no |

Modes that are imaginary or under 0.1 THz are left out of the sums, and take their entropy with them. So the fit uses the longest run of volumes round the static one in which a real lowest mode keeps a third of its frequency, the share that is left out changes by under 0.05%, the cell relaxed, and the results lie on smooth curves.

The static energy is fitted by a third-order Birch–Murnaghan curve, which gives the calculated pressures within 0.01 GPa, and the phonons' free energy by a parabola, which misses it at 300 K by at most 0.017 meV per atom. Their sum F is least at the equilibrium volume. There B = V·∂²F/∂V², α = (∂s/∂V)/B with s the entropy, and Cp = Cv + T·V·B·α².

| T (K) | Volume (Å³/atom) | B (GPa) | α volume (10⁻⁶/K) | The same to first order | Cp (J/(K mol of atoms)) |
| --- | --- | --- | --- | --- | --- |
| 0 | 33.5990 | 11.3 | 0.0 | 0.0 | 0.000 |
| 50 | 33.6481 | 11.2 | 49.7 | 50.5 | 12.839 |
| 75 | 33.6929 | 11.1 | 57.2 | 58.1 | 16.540 |
| 100 | 33.7437 | 11.0 | 61.2 | 62.1 | 18.759 |
| 125 | 33.7964 | 10.9 | 63.5 | 64.4 | 20.125 |
| 150 | 33.8507 | 10.8 | 64.9 | 65.8 | 21.021 |
| 200 | 33.9621 | 10.7 | 66.5 | 67.3 | 22.114 |
| 250 | 34.0762 | 10.5 | 67.4 | 68.1 | 22.769 |
| 300 | 34.1911 | 10.3 | 67.9 | 68.7 | 23.219 |
| 350 | 34.3086 | 10.2 | 68.3 | 69.2 | 23.559 |
| 400 | 34.4261 | 10.0 | 68.6 | 69.6 | 23.832 |
| 450 | 34.5445 | 9.9 | 68.7 | 69.9 | 24.060 |
| 500 | 34.6629 | 9.8 | 68.7 | 70.1 | 24.255 |
| 600 | 34.9015 | 9.6 | 68.4 | 70.5 | 24.573 |
| 700 | 35.1401 | 9.4 | 67.8 | 70.8 | 24.821 |
| 800 | 35.3778 | 9.2 | 66.8 | none | 25.016 |
| 900 | 35.6120 | 9.1 | 65.4 | none | 25.168 |

By 1000 K the least free energy has left the volumes in the fit, and no value is given.

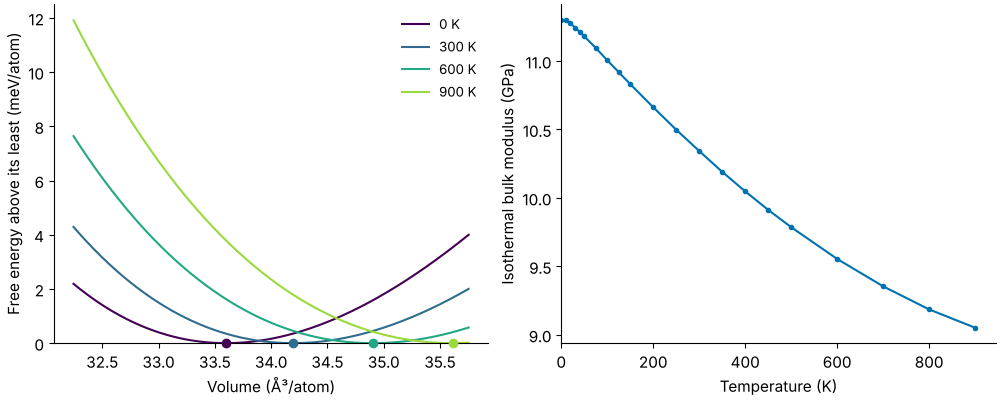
The fitted quasi-harmonic free energy of S14 against volume, each curve measured from its own lowest value, with a dot on each minimum that lies inside the range (left). The bulk modulus is the curvature at the minimum (right).

#### Error bars

The first-order calculation was repeated with a supercell of 120 atoms, a mesh of 12×8×2 and strains of ±1.0%. Its lowest mode is 0.09 THz. At 300 K the two runs give the following.

| Run | α along a (10⁻⁶/K) | along b | along c | α volume | γ = αBV/Cv | Static B (GPa) | Cp (J/(K mol of atoms)) | Entropy (J/(K mol of atoms)) |
| --- | --- | --- | --- | --- | --- | --- | --- | --- |
| Main | 23.12 | 30.69 | 13.62 | 68.73 | 0.70 | 11.51 | 23.25 | 44.94 |
| Repeated | 27.21 | 33.29 | 7.91 | 70.34 | 0.71 | 11.52 | 23.27 | 45.02 |

The fit over volume was repeated without an outer volume.

| Fit | B (GPa) | α volume (10⁻⁶/K) |
| --- | --- | --- |
| All volumes | 10.34 | 67.95 |
| Without the smallest | 10.39 | 67.74 |
| Without the largest | 10.36 | 68.12 |

| Value | Source | Arithmetic | Change |
| --- | --- | --- | --- |
| Volume expansion, first order (10⁻⁶/K) | supercell, mesh and strain | 70.34 − 68.73 | 1.61 |
| Volume expansion, first order (10⁻⁶/K) | the two theories | 67.95 − 68.73 | −0.78 |
| Volume expansion, quasi-harmonic over volume (10⁻⁶/K) | the two theories | 68.73 − 67.95 | 0.78 |
| Volume expansion, quasi-harmonic over volume (10⁻⁶/K) | the fit's range | 67.74 − 67.95 | −0.21 |
| Grüneisen parameter, αBV/Cv | supercell, mesh and strain | 0.71 − 0.70 | 0.01 |
| Grüneisen parameter, αBV/Cv | the two theories | −0.78 × 0.0101, which is BV/Cv in 10⁶ K | −0.01 |
| Cp (J/(K mol of atoms)) | supercell, mesh and strain | 23.27 − 23.25 | 0.02 |
| Cp (J/(K mol of atoms)) | the expansion's bar | 2 × 1.79/68.73 × 0.34, which is Cp − Cv | 0.02 |
| Vibrational entropy (J/(K mol of atoms)) | supercell, mesh and strain | 45.02 − 44.94 | 0.08 |
| Static bulk modulus (GPa) | supercell, mesh and strain | 11.52 − 11.51 | 0.01 |
| Bulk modulus, quasi-harmonic over volume (GPa) | the fit's range | 10.39 − 10.34 | 0.05 |

A value's bar is the root of the sum of the squares of its changes, and at least one in the last place that is printed.

### The polymorph's values

| At 300 K | Value | Error bar | The bar covers |
| --- | --- | --- | --- |
| Volume expansion, first order (10⁻⁶/K) | 68.7 | ±1.8 | supercell, mesh and strain; the two theories |
| Volume expansion, quasi-harmonic over volume (10⁻⁶/K) | 67.9 | ±0.8 | the two theories; the fit's range |
| Grüneisen parameter, αBV/Cv | 0.70 | ±0.01 | supercell, mesh and strain; the two theories |
| Cp (J/(K mol of atoms)) | 23.25 | ±0.03 | supercell, mesh and strain; the expansion's bar |
| Vibrational entropy (J/(K mol of atoms)) | 44.94 | ±0.08 | supercell, mesh and strain |
| Static bulk modulus (GPa) | 11.5 | ±0.1 | supercell, mesh and strain |
| Bulk modulus, quasi-harmonic over volume (GPa) | 10.3 | ±0.1 | the fit's range |
| Cp (J/(g K)) | 0.242 | ±0.001 | supercell, mesh and strain; the expansion's bar |
| Debye temperature of the hot limit, from the mean square frequency (K) | 660 | not calculated | nothing |

The linear expansion of S14 at 300 K, to first order and in 10⁻⁶/K, is:

| Run | Along a | Along b | Along c | Least principal value | Middle | Greatest |
| --- | --- | --- | --- | --- | --- | --- |
| Main | 23.1 | 30.7 | 13.6 | 12.9 | 23.0 | 32.9 |
| Repeated with other settings | 27.2 | 33.3 | 7.9 | 7.7 | 27.1 | 35.5 |

As a test, six supercells were drawn from the harmonic phonons' own distribution of displacements, with zero-point motion. This is the rms force that the harmonic constants miss in them, as a share of the whole, at the first of 100, 300 and 600 K where it passes 40%. A large share need not shift an element's mean frequency much.

| T (K) | All atoms of S14 | H | Zn | I |
| --- | --- | --- | --- | --- |
| 600 | 42% | 46% | 46% | 37% |

No bar covers anharmonicity beyond the quasi-harmonic level or the functional's error. With the force constants interpolated between the supercell's own wave vectors, S14 has imaginary modes down to 0.05i THz, which are left out of any sum that meets them. They may be artefacts of that interpolation. In S14 42% of the rms force at 600 K isn't harmonic, so its values at that temperature and above are rough. No separate long-range electric term is added to the phonons, so the splitting of longitudinal from transverse optical modes is missing at Γ and rough near it. Values above room temperature assume that the phase survives.

## Thermal conductivity of the lattice of polymorph S14

The phonons here are calculated in the learned interatomic potential that was used for the structure search.

Phonons carry heat in two ways. Each mode travels as a particle until it is scattered, which gives κ = Σ c·v·v·τ/V from its heat capacity c, group velocity v and lifetime τ. Where branches lie closer together than their widths, heat also passes between them like a wave. That second part, the coherence, comes from the terms of the Green–Kubo formula that join two different branches at one wave vector, each weighted by a Lorentzian of their difference in frequency with the sum of their widths. It is negligible in simple crystals, but its share grows with temperature, and it can dominate in large or soft cells. Both need the modes' widths, and so the cubic part of the energy.

### Polymorph S14

The structure (24 atoms in the primitive cell) is at rest in the potential, and its harmonic constants come from a supercell of 240 atoms.

#### How anharmonic it is

Six supercells were drawn at each temperature from the harmonic phonons' own distribution of displacements, with zero-point motion and without modes under 0.3 THz. The measure is the rms of the force that the harmonic constants miss, over the rms of the whole force. Perturbation theory is taken here to be rough where that passes 0.4.

| T (K) | All atoms | H | Zn | I |
| --- | --- | --- | --- | --- |
| 100 | 0.311 | 0.342 | 0.354 | 0.180 |
| 300 | 0.348 | 0.386 | 0.384 | 0.281 |
| 600 | 0.423 | 0.461 | 0.459 | 0.374 |

#### Third-order force constants

Each atom of the primitive cell was moved by ±0.03 Å along each axis, together with each atom within 6.69 Å of it, in a supercell of 144 atoms. That took 31,392 supercells. From the force F on a third atom, Φ = −[F(+,+) − F(+,−) − F(−,+) + F(−,−)]/(4h²), where h is the step. The constants were kept for the 15,864 ordered sets of three atoms, the first in the primitive cell, that all lie within that range of one another. They should not depend on the order of the three, and averaging over the orders changed them by 0.49%. They should also sum to zero over any one atom, since moving the whole crystal costs nothing. The cut-off breaks that rule slightly, and restoring it changed them by 0.55%.

#### Widths

A mode decays into two others, or merges with one, at a rate given by the golden rule, and its width is that rate over 2π. The sum runs over a mesh of 288 wave vectors, of which 146 are distinct, with tetrahedra for the conservation of energy. Natural isotopes add a width that doesn't depend on temperature. Widths here are full widths in THz, and a lifetime is τ = 1/(2π × width). These are the optical modes at Γ. The rule fails for a mode that is wider than its frequency, and overstates the isotopes' width in a flat branch. No separate long-range electric term is added to the phonons, so the splitting of longitudinal from transverse optical modes is missing at Γ and rough near it.

| Mode | THz | Width at 100 K | 300 K | 600 K | From isotopes | Lifetime at 300 K (ps) |
| --- | --- | --- | --- | --- | --- | --- |
| 4 | 0.46 | 0.0035 | 0.0108 | 0.0216 | 0.0000 | 14.8 |
| 5 | 0.49 | 0.0027 | 0.0085 | 0.0170 | 0.0000 | 18.8 |
| 6 | 0.75 | 0.0046 | 0.0145 | 0.0291 | 0.0000 | 11.0 |
| 7 | 0.79 | 0.0040 | 0.0125 | 0.0252 | 0.0000 | 12.7 |
| 8 | 0.98 | 0.0049 | 0.0157 | 0.0315 | 0.0000 | 10.1 |
| 9 | 1.03 | 0.0035 | 0.0111 | 0.0223 | 0.0000 | 14.4 |
| 10 | 1.12 | 0.0031 | 0.0098 | 0.0198 | 0.0000 | 16.2 |
| 11 | 1.15 | 0.0045 | 0.0142 | 0.0286 | 0.0001 | 11.1 |
| 12 | 1.35 | 0.0057 | 0.0179 | 0.0360 | 0.0000 | 8.88 |
| 13 | 1.36 | 0.0052 | 0.0170 | 0.0344 | 0.0001 | 9.28 |
| 14 | 1.43 | 0.0070 | 0.0223 | 0.0450 | 0.0001 | 7.10 |
| 15 | 1.49 | 0.0067 | 0.0214 | 0.0430 | 0.0001 | 7.41 |
| 16 | 1.53 | 0.0052 | 0.0170 | 0.0342 | 0.0002 | 9.30 |
| 17 | 1.58 | 0.0063 | 0.0208 | 0.0420 | 0.0001 | 7.60 |
| 18 | 1.59 | 0.0077 | 0.0241 | 0.0485 | 0.0001 | 6.56 |
| 19 | 1.66 | 0.0092 | 0.0300 | 0.0606 | 0.0001 | 5.29 |
| 20 | 1.70 | 0.0056 | 0.0181 | 0.0365 | 0.0001 | 8.72 |
| 21 | 1.71 | 0.0107 | 0.0330 | 0.0662 | 0.0001 | 4.82 |
| 22 | 1.74 | 0.0110 | 0.0340 | 0.0682 | 0.0001 | 4.68 |
| 23 | 1.76 | 0.0079 | 0.0255 | 0.0514 | 0.0003 | 6.17 |
| 24 | 1.78 | 0.0101 | 0.0318 | 0.0641 | 0.0002 | 4.97 |
| 25 | 1.81 | 0.0093 | 0.0294 | 0.0592 | 0.0001 | 5.40 |
| 26 | 1.86 | 0.0113 | 0.0351 | 0.0705 | 0.0001 | 4.52 |
| 27 | 1.94 | 0.0139 | 0.0451 | 0.0911 | 0.0001 | 3.52 |
| 28 | 1.95 | 0.0100 | 0.0319 | 0.0641 | 0.0001 | 4.99 |
| 29 | 1.99 | 0.0120 | 0.0381 | 0.0767 | 0.0002 | 4.15 |
| 30 | 2.01 | 0.0167 | 0.0506 | 0.1014 | 0.0001 | 3.14 |
| 31 | 2.07 | 0.0107 | 0.0331 | 0.0665 | 0.0003 | 4.76 |
| 32 | 2.07 | 0.0097 | 0.0306 | 0.0615 | 0.0003 | 5.14 |
| 33 | 2.23 | 0.0094 | 0.0285 | 0.0571 | 0.0007 | 5.44 |
| 34 | 2.28 | 0.0113 | 0.0345 | 0.0691 | 0.0013 | 4.46 |
| 35 | 2.31 | 0.0121 | 0.0372 | 0.0746 | 0.0008 | 4.19 |
| 36 | 2.44 | 0.0140 | 0.0422 | 0.0845 | 0.0001 | 3.76 |
| 37 | 2.92 | 0.0127 | 0.0386 | 0.0773 | 0.0020 | 3.93 |
| 38 | 2.93 | 0.0133 | 0.0405 | 0.0811 | 0.0066 | 3.38 |
| 39 | 3.53 | 0.0187 | 0.0565 | 0.1131 | 0.0000 | 2.82 |
| 40 | 3.71 | 0.0205 | 0.0622 | 0.1245 | 0.0001 | 2.56 |
| 41 | 3.80 | 0.0224 | 0.0703 | 0.1412 | 0.0001 | 2.26 |
| 42 | 3.96 | 0.0192 | 0.0589 | 0.1181 | 0.0003 | 2.69 |
| 43 | 4.04 | 0.0333 | 0.1056 | 0.2126 | 0.0020 | 1.48 |
| 44 | 4.09 | 0.0285 | 0.0935 | 0.1889 | 0.0110 | 1.52 |
| 45 | 4.15 | 0.0293 | 0.0955 | 0.1927 | 0.0062 | 1.56 |
| 46 | 4.24 | 0.0357 | 0.1174 | 0.2370 | 0.0407 | 1.01 |
| 47 | 4.53 | 0.0433 | 0.1404 | 0.2830 | 0.0000 | 1.13 |
| 48 | 4.72 | 0.0219 | 0.0690 | 0.1386 | 0.0370 | 1.50 |
| 49 | 4.78 | 0.0191 | 0.0585 | 0.1173 | 0.0055 | 2.49 |
| 50 | 4.92 | 0.0168 | 0.0506 | 0.1014 | 0.0528 | 1.54 |
| 51 | 4.95 | 0.0351 | 0.1058 | 0.2119 | 0.0121 | 1.35 |
| 52 | 4.97 | 0.0243 | 0.0726 | 0.1452 | 0.0105 | 1.92 |
| 53 | 5.06 | 0.0292 | 0.0869 | 0.1737 | 0.0067 | 1.70 |
| 54 | 5.16 | 0.0161 | 0.0464 | 0.0925 | 0.0252 | 2.22 |
| 55 | 5.30 | 0.0132 | 0.0384 | 0.0766 | 0.0047 | 3.69 |
| 56 | 5.43 | 0.0254 | 0.0727 | 0.1448 | 0.0101 | 1.92 |
| 57 | 5.49 | 0.0223 | 0.0633 | 0.1258 | 0.0126 | 2.10 |
| 58 | 5.59 | 0.0246 | 0.0689 | 0.1368 | 0.0462 | 1.38 |
| 59 | 5.64 | 0.0266 | 0.0740 | 0.1469 | 0.0135 | 1.82 |
| 60 | 5.69 | 0.0306 | 0.0850 | 0.1687 | 0.0000 | 1.87 |
| 61 | 5.73 | 0.0315 | 0.0875 | 0.1736 | 0.0537 | 1.13 |
| 62 | 5.81 | 0.0360 | 0.0986 | 0.1954 | 0.0163 | 1.38 |
| 63 | 5.96 | 0.0550 | 0.1495 | 0.2958 | 0.0213 | 0.932 |
| 64 | 6.09 | 0.0501 | 0.1363 | 0.2698 | 0.0471 | 0.868 |
| 65 | 6.18 | 0.0382 | 0.1039 | 0.2056 | 0.0158 | 1.33 |
| 66 | 6.23 | 0.0471 | 0.1271 | 0.2514 | 0.0193 | 1.09 |
| 67 | 14.15 | 0.0018 | 0.0058 | 0.0116 | 0.1455 | 1.05 |
| 68 | 14.51 | 0.0006 | 0.0018 | 0.0036 | 0.1426 | 1.10 |
| 69 | 26.92 | 0.0076 | 0.0250 | 0.0508 | 0.6766 | 0.227 |
| 70 | 27.47 | 0.0235 | 0.0642 | 0.1260 | 0.5896 | 0.243 |
| 71 | 52.04 | 0.0827 | 0.2757 | 0.5654 | the rule fails | none |
| 72 | 52.66 | 0.1827 | 0.4951 | 0.9656 | 2.1362 | 0.0605 |

Over the whole mesh at 300 K, with the branches numbered by frequency and the means weighted by heat capacity:

| Branch | Mean THz | Heat capacity (kJ/(m³ K)) | Mean speed (km/s) | Mean width (THz) | Particle conductivity (mW/(m K)) |
| --- | --- | --- | --- | --- | --- |
| 1 | 0.52 | 17.0 | 0.747 | 0.0127 | 96.9 |
| 2 | 0.60 | 17.1 | 0.703 | 0.0136 | 66.4 |
| 3 | 0.68 | 17.1 | 0.617 | 0.0151 | 48.5 |
| 4 | 0.76 | 17.2 | 0.628 | 0.0162 | 46.8 |
| 5 | 0.83 | 17.2 | 0.634 | 0.0169 | 42.5 |
| 6 | 0.89 | 17.2 | 0.584 | 0.0175 | 30.0 |
| 7 | 0.96 | 17.2 | 0.627 | 0.0184 | 35.9 |
| 8 | 1.03 | 17.2 | 0.503 | 0.0193 | 18.7 |
| 9 | 1.09 | 17.2 | 0.505 | 0.0185 | 21.9 |
| 10 | 1.16 | 17.2 | 0.427 | 0.0188 | 12.9 |
| 11 | 1.22 | 17.2 | 0.342 | 0.0188 | 8.3 |
| 12 | 1.28 | 17.2 | 0.328 | 0.0191 | 6.7 |
| 13 | 1.33 | 17.2 | 0.281 | 0.0182 | 5.0 |
| 14 | 1.37 | 17.1 | 0.237 | 0.0191 | 3.4 |
| 15 | 1.40 | 17.1 | 0.225 | 0.0193 | 3.0 |
| 16 | 1.44 | 17.1 | 0.239 | 0.0195 | 3.3 |
| 17 | 1.47 | 17.1 | 0.263 | 0.0202 | 3.8 |
| 18 | 1.50 | 17.1 | 0.243 | 0.0215 | 3.1 |
| 19 | 1.53 | 17.1 | 0.265 | 0.0217 | 3.6 |
| 20 | 1.56 | 17.1 | 0.263 | 0.0220 | 3.4 |
| 21 | 1.60 | 17.1 | 0.251 | 0.0228 | 3.0 |
| 22 | 1.64 | 17.1 | 0.244 | 0.0226 | 3.0 |
| 23 | 1.68 | 17.1 | 0.223 | 0.0224 | 2.5 |
| 24 | 1.72 | 17.1 | 0.198 | 0.0237 | 1.8 |
| 25 | 1.76 | 17.1 | 0.229 | 0.0263 | 2.4 |
| 26 | 1.80 | 17.1 | 0.248 | 0.0287 | 2.4 |
| 27 | 1.86 | 17.1 | 0.325 | 0.0306 | 4.0 |
| 28 | 1.92 | 17.1 | 0.422 | 0.0316 | 6.4 |
| 29 | 1.99 | 17.1 | 0.339 | 0.0339 | 3.7 |
| 30 | 2.06 | 17.1 | 0.287 | 0.0374 | 2.4 |
| 31 | 2.12 | 17.1 | 0.201 | 0.0398 | 1.2 |
| 32 | 2.18 | 17.0 | 0.172 | 0.0410 | 0.9 |
| 33 | 2.25 | 17.0 | 0.131 | 0.0361 | 0.5 |
| 34 | 2.31 | 17.0 | 0.115 | 0.0395 | 0.4 |
| 35 | 2.35 | 17.0 | 0.101 | 0.0376 | 0.3 |
| 36 | 2.48 | 17.0 | 0.106 | 0.0461 | 0.3 |
| 37 | 2.88 | 16.9 | 0.083 | 0.0441 | 0.2 |
| 38 | 2.93 | 16.9 | 0.052 | 0.0477 | 0.1 |
| 39 | 3.53 | 16.8 | 0.086 | 0.0676 | 0.1 |
| 40 | 3.69 | 16.7 | 0.117 | 0.0708 | 0.2 |
| 41 | 3.78 | 16.7 | 0.115 | 0.0743 | 0.2 |
| 42 | 3.95 | 16.7 | 0.067 | 0.0632 | 0.1 |
| 43 | 4.10 | 16.6 | 0.146 | 0.1147 | 0.2 |
| 44 | 4.14 | 16.6 | 0.150 | 0.0945 | 0.3 |
| 45 | 4.19 | 16.6 | 0.118 | 0.1085 | 0.1 |
| 46 | 4.24 | 16.6 | 0.056 | 0.1378 | 0.0 |
| 47 | 4.58 | 16.5 | 0.112 | 0.1578 | 0.1 |
| 48 | 4.73 | 16.4 | 0.092 | 0.1104 | 0.1 |
| 49 | 4.80 | 16.4 | 0.207 | 0.0888 | 0.8 |
| 50 | 4.94 | 16.3 | 0.097 | 0.1066 | 0.1 |
| 51 | 5.00 | 16.3 | 0.120 | 0.0853 | 0.2 |
| 52 | 5.05 | 16.3 | 0.185 | 0.0969 | 0.4 |
| 53 | 5.10 | 16.3 | 0.160 | 0.1047 | 0.4 |
| 54 | 5.16 | 16.3 | 0.210 | 0.0821 | 0.7 |
| 55 | 5.25 | 16.2 | 0.277 | 0.0778 | 1.3 |
| 56 | 5.36 | 16.2 | 0.207 | 0.0856 | 0.6 |
| 57 | 5.43 | 16.2 | 0.227 | 0.0850 | 0.7 |
| 58 | 5.51 | 16.1 | 0.243 | 0.0932 | 0.7 |
| 59 | 5.59 | 16.1 | 0.153 | 0.1080 | 0.3 |
| 60 | 5.65 | 16.1 | 0.215 | 0.1132 | 0.4 |
| 61 | 5.74 | 16.1 | 0.181 | 0.1477 | 0.3 |
| 62 | 5.82 | 16.0 | 0.266 | 0.1243 | 0.7 |
| 63 | 5.95 | 16.0 | 0.275 | 0.1525 | 0.5 |
| 64 | 6.03 | 15.9 | 0.322 | 0.1478 | 0.8 |
| 65 | 6.10 | 15.9 | 0.279 | 0.1694 | 0.5 |
| 66 | 6.24 | 15.9 | 0.404 | 0.1658 | 1.6 |
| 67 | 14.20 | 11.4 | 0.225 | 0.3066 | 0.3 |
| 68 | 14.57 | 11.2 | 0.257 | 0.1780 | 0.4 |
| 69 | 26.86 | 4.4 | 0.259 | 0.5302 | 0.0 |
| 70 | 27.41 | 4.2 | 0.279 | 0.5425 | 0.0 |
| 71 | 51.99 | 0.3 | 0.266 | the rule fails | 0.0 |
| 72 | 52.63 | 0.3 | 0.373 | 2.0467 | 0.0 |

The heat capacity comes to 1.14 MJ/(m³ K), and the last column to 0.513 W/(m K). The mean mode moves at 0.27 km/s and has a width of 0.068 THz, against a mean spacing between branches of 52.78/72 = 0.73 THz. Weighted by the particle conductivity, the median speed is 1.02 km/s, the median lifetime 13 ps and the median mean free path 14 nm.

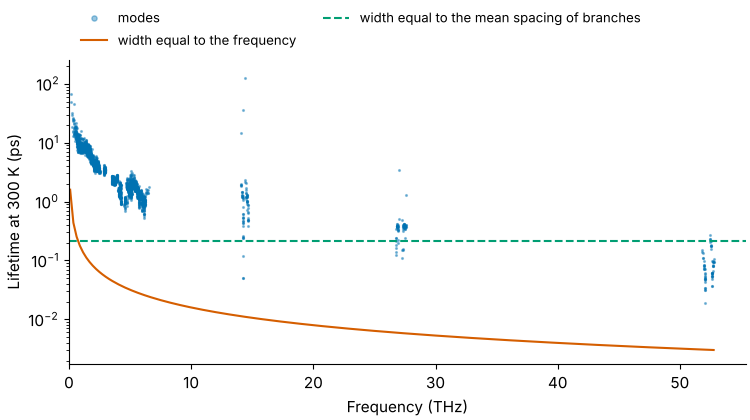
The lifetimes at 300 K of 2,500 modes of S14, picked at random from the mesh's distinct wave vectors. Modes below the dashed line overlap their neighbours, as do some above it where branches crowd. Below the solid line a mode would hardly oscillate, and none of those drawn lies there. The short lifetimes in flat branches from 52.0 THz up are probably artefacts of the rule for isotopes, which fails there.

#### The conductivity

Conductivities are in W/(m K). x, y and z are the Cartesian axes in which the conventional cell's unit vectors are a = (1.000, 0.000, 0.000), b = (0.349, 0.937, 0.001), c = (0.115, 0.080, 0.990).

| T (K) | xx | yy | zz | yz | xz | xy | Mean as particles | Mean between branches | Mean in total | Width ÷ frequency, capped at 100%, mean by heat capacity |
| --- | --- | --- | --- | --- | --- | --- | --- | --- | --- | --- |
| 50 | 3.559 | 1.760 | 4.628 | −0.836 | −0.228 | 0.174 | 3.292 | 0.024 | 3.316 | 0.3% |
| 100 | 1.734 | 0.852 | 2.271 | −0.412 | −0.105 | 0.078 | 1.562 | 0.057 | 1.619 | 0.5% |
| 150 | 1.182 | 0.581 | 1.565 | −0.285 | −0.069 | 0.051 | 1.030 | 0.080 | 1.109 | 0.8% |
| 200 | 0.919 | 0.450 | 1.229 | −0.224 | −0.052 | 0.037 | 0.770 | 0.096 | 0.866 | 1.1% |
| 300 | 0.664 | 0.322 | 0.906 | −0.165 | −0.035 | 0.025 | 0.513 | 0.118 | 0.631 | 1.7% |
| 400 | 0.541 | 0.260 | 0.751 | −0.136 | −0.027 | 0.018 | 0.385 | 0.132 | 0.517 | 2.2% |
| 500 | 0.468 | 0.224 | 0.659 | −0.119 | −0.022 | 0.015 | 0.308 | 0.142 | 0.450 | 2.7% |
| 600 | 0.421 | 0.201 | 0.598 | −0.107 | −0.019 | 0.012 | 0.257 | 0.149 | 0.406 | 3.3% |
| 750 | 0.374 | 0.179 | 0.536 | −0.095 | −0.015 | 0.010 | 0.206 | 0.157 | 0.363 | 4.0% |
| 900 | 0.343 | 0.165 | 0.494 | −0.086 | −0.013 | 0.008 | 0.172 | 0.162 | 0.334 | 4.8% |

At 300 K the principal values are 0.278, 0.659 and 0.955, and the terms between branches give 19% of the mean. From 300 to 600 K the mean goes as T to the power −0.63, where particles with a classical heat capacity would give −1. The value at 50 K hangs on few modes, and is the least sure.

With the heat capacity C, the mean conductivity gives the diffusivity κ/C, which sets how fast a change of temperature spreads, and the effusivity √(κC), which sets how much heat a surface takes up.

| T (K) | κ (W/(m K)) | C (MJ/(m³ K)) | Diffusivity (mm²/s) | Effusivity (W √s/(m² K)) |
| --- | --- | --- | --- | --- |
| 100 | 1.62 | 0.927 | 1.75 | 1220 |
| 300 | 0.631 | 1.14 | 0.554 | 850 |
| 600 | 0.406 | 1.19 | 0.341 | 700 |

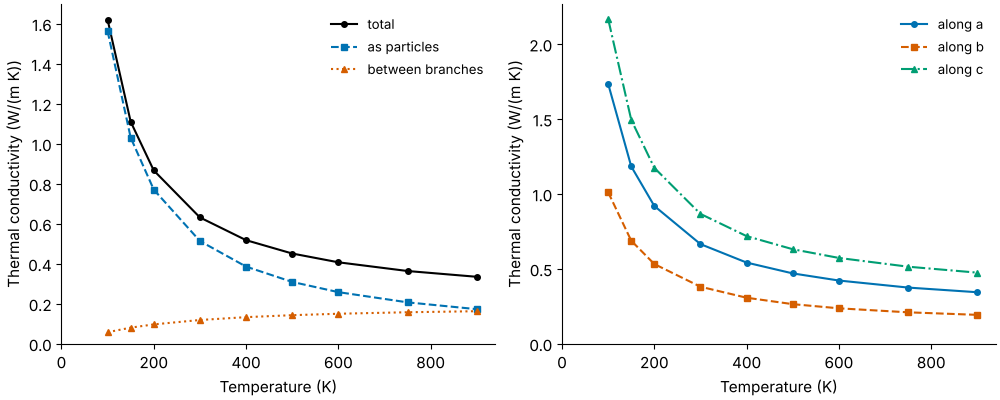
The lattice's thermal conductivity of S14, from the first run (on a mesh, with Lorentzian lines), as the mean over directions with its two parts (left), and in total along the conventional cell's axes (right).

#### Which phonons carry it

| Frequency (THz) | Particle conductivity at 300 K (mW/(m K)) |
| --- | --- |
| 0.00 to 2.64 | 499.4 |
| 2.64 to 5.28 | 5.3 |
| 5.28 to 7.92 | 7.3 |
| 7.92 to 10.56 | 0.0 |
| 10.56 to 13.20 | 0.0 |
| 13.20 to 15.84 | 0.7 |
| 15.84 to 18.48 | 0.0 |
| 18.48 to 21.12 | 0.0 |
| 21.12 to 23.75 | 0.0 |
| 23.75 to 26.39 | 0.0 |
| 26.39 to 29.03 | 0.1 |
| 29.03 to 31.67 | 0.0 |
| 31.67 to 34.31 | 0.0 |
| 34.31 to 36.95 | 0.0 |
| 36.95 to 39.59 | 0.0 |
| 39.59 to 42.23 | 0.0 |
| 42.23 to 44.87 | 0.0 |
| 44.87 to 47.51 | 0.0 |
| 47.51 to 50.15 | 0.0 |
| 50.15 to 52.79 | 0.0 |

| Mean free path up to (nm) | Share of the particle conductivity |
| --- | --- |
| 0.24 | 0.3% |
| 0.48 | 1.2% |
| 0.96 | 2.8% |
| 1.9 | 6.9% |
| 3.9 | 18.3% |
| 7.7 | 31.7% |
| 15 | 53.2% |
| 31 | 75.7% |
| 62 | 89.1% |

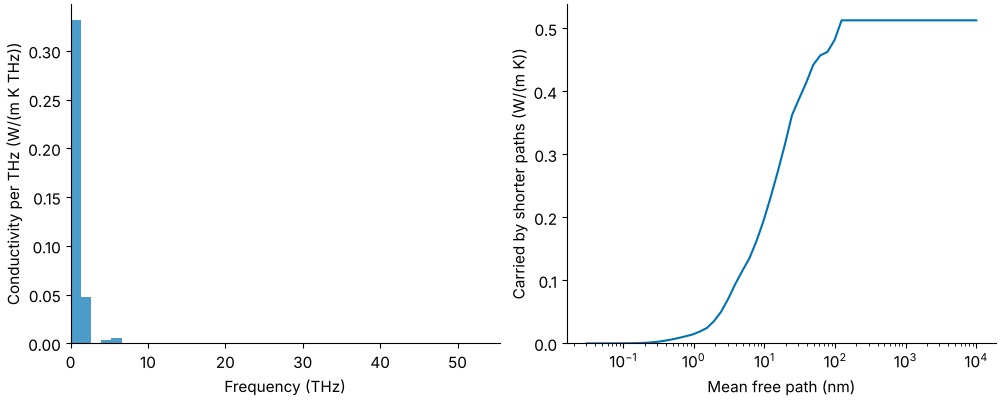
Which phonons of S14 carry the particle part of the conductivity at 300 K, by frequency (left) and accumulated over mean free path (right). Half of it comes from under 0.7 THz, and half from paths shorter than 14 nm.

Walls a distance L apart add a rate of about v/L to each mode. This is the mean conductivity with them, taking the terms between branches as unchanged, beside that of an isotopically pure crystal.

| T (K) | Large crystal | L = 10 nm | L = 30 nm | L = 100 nm | L = 1,000 nm | No isotopes |
| --- | --- | --- | --- | --- | --- | --- |
| 100 | 1.62 | 0.436 | 0.730 | 1.09 | 1.51 | 1.64 |
| 300 | 0.631 | 0.348 | 0.453 | 0.546 | 0.619 | 0.658 |
| 600 | 0.406 | 0.299 | 0.347 | 0.382 | 0.403 | 0.425 |

#### Convergence

At 300 K, as means over directions in W/(m K):

| Run | Wave vectors | Range of the constants (Å) | As particles | Between branches | Total |
| --- | --- | --- | --- | --- | --- |
| Main | 288 | 6.69 | 0.513 | 0.118 | 0.631 |
| Coarser mesh | 108 | 6.69 | 0.465 | 0.118 | 0.584 |
| Coarser mesh and shorter range | 108 | 5.49 | 0.412 | 0.123 | 0.535 |

The runs' differences give an error bar on the mean at 300 K. Where the finer mesh gives more, what a mesh misses is taken to go as its spacing.

| Source | Arithmetic | Change (W/(m K)) |
| --- | --- | --- |
| Mesh, carried on to an endless one | (0.631 − 0.584)/(∛(288/108) − 1) | 0.122 |
| Range of the constants | 0.535 − 0.584 | −0.049 |

The root of the sum of their squares is 0.131 W/(m K).

A finite mesh misses the longest sound waves, and relaxation times treat collisions that keep the crystal momentum as if they resisted the flow. Both tend to make the value too low, and leaving out four-phonon scattering and defects makes it too high.

### The polymorph's values

At 300 K the mean is 0.63 ± 0.13 W/(m K). That bar is the mean's alone, and covers the mesh and the range of the third-order constants, but those constants weren't tested against DFT for S14. It doesn't cover the harmonic supercell's size, four-phonon scattering, the shift of frequencies with temperature or defects, which may matter more.

At 300 K S14 conducts 0.664, 0.380 and 0.866 W/(m K) along its conventional axes a, b and c. Half of its particle part comes from mean free paths under 14 nm, and grains of 30 nm would bring the mean down to 0.453 W/(m K).

With the force constants interpolated between the supercell's own wave vectors, S14 has imaginary modes down to 0.05i THz, which are left out of any sum that meets them. They may be artefacts of that interpolation. In S14 42% of the rms force at 600 K isn't harmonic, so its values at that temperature and above are rough. No separate long-range electric term is added to the phonons, so the splitting of longitudinal from transverse optical modes is missing at Γ and rough near it. The values are for a perfect crystal, and assume that the phase survives at each temperature.



## Powder patterns and thermal motion of polymorph S14

DFT here is VASP in r²SCAN+rVV10.

The phonons here are calculated in the learned interatomic potential that was used for the structure search.

A powder pattern is how a laboratory would recognise the phase. The lines' places follow from the cell by Bragg's law, λ = 2d sin θ, and their strengths from the structure factor F = Σ f·exp(−2π² g·U·g)·exp(2πi g·r), summed over the atoms. Here g is the reciprocal vector of length 1/d, r an atom's place, U its tensor of mean square displacements, and f its scattering strength. For X-rays f starts at the atomic number and falls with sin θ/λ, and for neutrons it's a fixed length, which doesn't grow with the atomic number. Both come from standard tables for neutral, natural atoms. The wavelength is set to λ = 1.5406 Å (copper Kα₁) throughout.

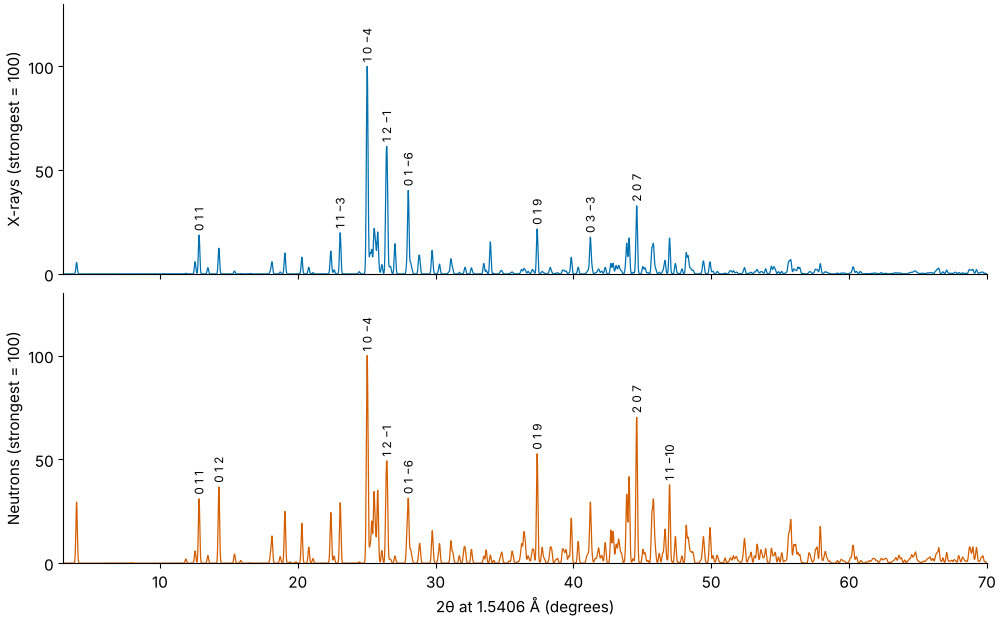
The calculated powder pattern of S14, for X-rays (top) and neutrons (bottom). Lines are given a full width of 0.12°, and some strong peaks are labelled, in the conventional cell of S14, by the reflection that adds the most at their top.

### Polymorph S14

DFT's static cell, in P1, has a = 5.217, b = 7.467 and c = 22.484 Å, with α = 83.2°, β = 83.4° and γ = 69.7°. The thermal strain comes from the learned potential's phonons in twelve strained cells. To first order it is the elastic compliance times Σ E·γ/V, where E is a mode's energy with its zero-point part, γ its Grüneisen tensor and V the volume. At 300 K that gives 1.06%, 0.95% and 0.33% along a, b and c. The cell then has a = 5.273, b = 7.538 and c = 22.559 Å, with α = 83.2°, β = 83.4° and γ = 69.7°, which is 2.4% larger in volume. The fractional coordinates are left as DFT's.

#### Thermal motion

An atom of mass m has U = Σ E·e·e*/(m·ω²), averaged over the mesh's wave vectors and summed over the branches, where E is a mode's energy with its zero-point part and e the atom's part of its eigenvector. These come from the learned potential's harmonic phonons, on a mesh of 16×12×4. A finite mesh misses a little of the longest waves' motion. At 300 K the distinct sites have the following, in Å², with B = 8π²U for the mean.

| Element and Wyckoff letter | x | y | z | Least U | Middle | Greatest | Mean U | B |
| --- | --- | --- | --- | --- | --- | --- | --- | --- |
| H a | 0.4837 | 0.3790 | 0.6798 | 0.0306 | 0.0556 | 0.0612 | 0.0491 | 3.88 |
| H a | 0.0480 | 0.4884 | 0.4507 | 0.0296 | 0.0593 | 0.0665 | 0.0518 | 4.09 |
| Zn a | 0.2612 | 0.0536 | 0.9911 | 0.0221 | 0.0295 | 0.0343 | 0.0286 | 2.26 |
| Zn a | 0.2163 | 0.4539 | 0.7293 | 0.0243 | 0.0268 | 0.0330 | 0.0281 | 2.21 |
| Zn a | 0.8355 | 0.6191 | 0.2594 | 0.0214 | 0.0303 | 0.0374 | 0.0297 | 2.34 |
| Zn a | 0.2813 | 0.3808 | 0.4990 | 0.0231 | 0.0293 | 0.0352 | 0.0292 | 2.31 |
| Zn a | 0.7253 | 0.2628 | 0.8618 | 0.0224 | 0.0279 | 0.0324 | 0.0276 | 2.18 |
| Zn a | 0.2955 | 0.8288 | 0.1314 | 0.0220 | 0.0308 | 0.0359 | 0.0296 | 2.33 |
| Zn a | 0.6637 | 0.4825 | 0.6311 | 0.0239 | 0.0275 | 0.0338 | 0.0284 | 2.24 |
| Zn a | 0.9029 | 0.4123 | 0.4021 | 0.0220 | 0.0308 | 0.0366 | 0.0298 | 2.35 |
| I a | 0.5088 | 0.7137 | 0.3580 | 0.0235 | 0.0273 | 0.0401 | 0.0303 | 2.39 |
| I a | 0.6161 | 0.9485 | 0.8991 | 0.0225 | 0.0249 | 0.0366 | 0.0280 | 2.21 |
| I a | 0.4159 | 0.1365 | 0.0888 | 0.0248 | 0.0265 | 0.0345 | 0.0286 | 2.26 |
| I a | 0.3315 | 0.5709 | 0.8248 | 0.0228 | 0.0249 | 0.0383 | 0.0287 | 2.26 |
| I a | 0.6834 | 0.5158 | 0.1661 | 0.0233 | 0.0250 | 0.0420 | 0.0301 | 2.38 |
| I a | 0.8669 | 0.3638 | 0.9572 | 0.0224 | 0.0248 | 0.0387 | 0.0286 | 2.26 |
| I a | 0.1410 | 0.7455 | 0.0338 | 0.0246 | 0.0260 | 0.0340 | 0.0282 | 2.23 |
| I a | 0.0720 | 0.1519 | 0.7679 | 0.0213 | 0.0256 | 0.0386 | 0.0285 | 2.25 |
| I a | 0.9489 | 0.9319 | 0.2247 | 0.0244 | 0.0264 | 0.0418 | 0.0308 | 2.43 |
| I a | 0.1008 | 0.2024 | 0.5927 | 0.0221 | 0.0271 | 0.0416 | 0.0303 | 2.39 |
| I a | 0.4047 | 0.6613 | 0.5364 | 0.0221 | 0.0275 | 0.0408 | 0.0301 | 2.38 |
| I a | 0.7181 | 0.1348 | 0.4472 | 0.0272 | 0.0305 | 0.0375 | 0.0317 | 2.51 |
| I a | 0.2171 | 0.3125 | 0.3028 | 0.0258 | 0.0264 | 0.0380 | 0.0300 | 2.37 |
| I a | 0.8087 | 0.7312 | 0.6811 | 0.0254 | 0.0267 | 0.0361 | 0.0294 | 2.32 |

| T (K) | Mean U of H | Mean U of Zn | Mean U of I |
| --- | --- | --- | --- |
| 0 | 0.0234 | 0.0029 | 0.0024 |
| 100 | 0.0302 | 0.0101 | 0.0101 |
| 200 | 0.0396 | 0.0194 | 0.0198 |
| 300 | 0.0505 | 0.0289 | 0.0295 |
| 400 | 0.0621 | 0.0384 | 0.0393 |
| 600 | 0.0868 | 0.0574 | 0.0589 |
| 900 | 0.1254 | 0.0860 | 0.0883 |

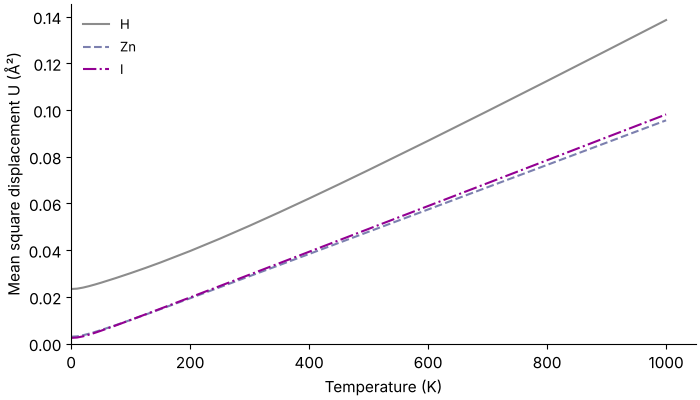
The harmonic mean square displacement along one direction in S14, averaged over directions and over each element's atoms. What remains at 0 K is zero-point motion.

#### The strongest X-ray line, worked through

For 1 0 −4, d = 3.5568 Å, so 2θ = 25.02° and sin θ/λ = 0.1406 per Å. Each element's sum is over its atoms in the calculated cell of 24, and holds their phases and thermal factors.

| Element | f (electrons) | Sum, real part | Imaginary part |
| --- | --- | --- | --- |
| H | 0.74 | 0.116 | −0.045 |
| Zn | 26.47 | −0.192 | 3.505 |
| I | 46.36 | 10.749 | 1.873 |

Adding f times each sum gives |F| = 525.0 electrons. The line's strength is |F|² times the number of equivalent reflections, 2, times the Lorentz and polarisation factor (1 + cos²2θ)/(sin²θ·cos θ) = 39.8. Neutrons have the same form without the factor 1 + cos²2θ.

#### Lines

From 2θ = 3.1° to 70°, 380 distinct reflections reach 1% of the strongest for X-rays or for neutrons. These are the 150 strongest. Reflections that overlap are listed apart.

| h k l | d (Å) | 2θ (°) | Equivalents | X-ray F (electrons) | X-ray strength (strongest = 100) | Neutron F (fm) | Neutron strength (strongest = 100) |
| --- | --- | --- | --- | --- | --- | --- | --- |
| 0 0 1 | 22.3279 | 3.95 | 2 | 24.7 | 9.3 | 7.1 | 48.7 |
| 0 1 0 | 7.0465 | 12.55 | 2 | 81.6 | 10.0 | 10.0 | 9.7 |
| 0 1 1 | 6.8881 | 12.84 | 2 | 148.9 | 31.8 | 23.5 | 51.4 |
| 0 1 −1 | 6.5633 | 13.48 | 2 | 63.0 | 5.2 | 8.4 | 6.0 |
| 0 1 2 | 6.1987 | 14.28 | 2 | 135.1 | 21.1 | 28.4 | 60.9 |
| 0 1 −2 | 5.7448 | 15.41 | 2 | 49.3 | 2.4 | 10.6 | 7.3 |
| 0 1 −3 | 4.9148 | 18.03 | 2 | 45.1 | 1.5 | 11.0 | 5.8 |
| 1 1 0 | 4.8876 | 18.14 | 2 | 114.4 | 9.3 | 20.7 | 20.2 |
| 1 0 2 | 4.6503 | 19.07 | 2 | 162.8 | 16.9 | 30.7 | 40.4 |
| 1 1 3 | 4.3710 | 20.30 | 2 | 155.1 | 13.5 | 28.6 | 31.1 |
| 1 1 −2 | 4.2666 | 20.80 | 2 | 94.6 | 4.8 | 18.1 | 11.8 |
| 1 0 −3 | 3.9668 | 22.39 | 2 | 192.2 | 16.9 | 33.8 | 35.8 |
| 1 1 4 | 3.9573 | 22.45 | 2 | 80.8 | 3.0 | 15.5 | 7.5 |
| 0 1 5 | 3.9241 | 22.64 | 2 | 85.8 | 3.3 | 13.6 | 5.7 |
| 1 0 4 | 3.8518 | 23.07 | 2 | 155.6 | 10.4 | 20.5 | 12.4 |
| 1 1 −3 | 3.8494 | 23.09 | 2 | 234.6 | 23.6 | 35.0 | 36.2 |
| 1 0 −4 | 3.5568 | 25.02 | 2 | 525.0 | 100.0 | 62.8 | 100.0 |
| 1 1 5 | 3.5492 | 25.07 | 2 | 514.8 | 95.7 | 60.0 | 90.9 |
| 0 2 1 | 3.5262 | 25.24 | 2 | 157.4 | 8.8 | 19.1 | 9.1 |
| 1 2 1 | 3.5075 | 25.37 | 2 | 229.4 | 18.5 | 36.4 | 32.6 |
| 1 −1 1 | 3.4858 | 25.53 | 2 | 307.6 | 32.9 | 46.8 | 53.3 |
| 1 2 0 | 3.4738 | 25.62 | 2 | 197.0 | 13.4 | 23.0 | 12.7 |
| −1 1 1 | 3.4695 | 25.66 | 2 | 179.1 | 11.0 | 21.7 | 11.4 |
| 1 2 2 | 3.4564 | 25.75 | 2 | 139.5 | 6.6 | 12.5 | 3.8 |
| 1 0 5 | 3.4503 | 25.80 | 2 | 245.7 | 20.5 | 39.0 | 36.4 |
| 1 1 −4 | 3.4492 | 25.81 | 2 | 134.1 | 6.1 | 24.8 | 14.7 |
| 0 2 2 | 3.4441 | 25.85 | 2 | 117.1 | 4.6 | 16.9 | 6.8 |
| 0 1 6 | 3.4112 | 26.10 | 2 | 151.8 | 7.6 | 20.7 | 10.0 |
| 1 −1 2 | 3.3724 | 26.41 | 2 | 459.1 | 68.2 | 46.6 | 49.5 |
| 1 2 −1 | 3.3620 | 26.49 | 2 | 486.9 | 76.3 | 52.5 | 62.5 |
| 1 2 3 | 3.3307 | 26.74 | 2 | 128.9 | 5.2 | 10.9 | 2.7 |
| 0 2 3 | 3.2934 | 27.05 | 2 | 283.5 | 24.7 | 15.9 | 5.5 |
| 1 2 −2 | 3.1931 | 27.92 | 2 | 153.4 | 6.8 | 29.2 | 17.5 |
| 0 1 −6 | 3.1820 | 28.02 | 2 | 437.3 | 54.6 | 38.7 | 30.5 |
| 1 1 6 | 3.1794 | 28.04 | 2 | 210.4 | 12.6 | 29.2 | 17.3 |
| −1 1 3 | 3.1640 | 28.18 | 2 | 175.7 | 8.7 | 22.5 | 10.2 |
| 0 2 4 | 3.0994 | 28.78 | 2 | 196.1 | 10.4 | 16.5 | 5.3 |
| 1 1 −5 | 3.0915 | 28.86 | 2 | 164.0 | 7.2 | 20.7 | 8.3 |
| 0 1 7 | 3.0022 | 29.73 | 2 | 221.2 | 12.3 | 24.8 | 11.2 |
| 1 −1 4 | 2.9984 | 29.77 | 2 | 178.6 | 8.0 | 29.4 | 15.7 |
| 1 2 5 | 2.9482 | 30.29 | 2 | 180.0 | 7.8 | 29.1 | 14.9 |
| 0 2 −4 | 2.8724 | 31.11 | 2 | 229.2 | 12.0 | 32.3 | 17.4 |
| 1 0 −6 | 2.8621 | 31.23 | 2 | 147.2 | 4.9 | 17.9 | 5.3 |
| 0 1 −7 | 2.8182 | 31.73 | 2 | 79.0 | 1.4 | 19.2 | 6.0 |
| 0 0 8 | 2.7910 | 32.04 | 2 | 12.9 | 0.0 | 22.6 | 8.1 |
| 1 −1 5 | 2.7854 | 32.11 | 2 | 103.7 | 2.3 | 19.5 | 6.0 |
| 1 2 −4 | 2.7806 | 32.17 | 2 | 115.0 | 2.8 | 20.5 | 6.6 |
| −1 1 5 | 2.7445 | 32.60 | 2 | 154.0 | 4.9 | 26.6 | 10.8 |
| 0 1 8 | 2.6730 | 33.50 | 2 | 200.7 | 7.8 | 18.9 | 5.2 |
| 0 2 −5 | 2.6594 | 33.67 | 2 | 124.7 | 3.0 | 27.0 | 10.6 |
| 2 1 1 | 2.6364 | 33.98 | 2 | 373.1 | 26.3 | 21.4 | 6.5 |
| 0 1 −8 | 2.5232 | 35.55 | 2 | 94.2 | 1.5 | 26.0 | 8.9 |
| 1 3 2 | 2.4780 | 36.22 | 2 | 123.4 | 2.5 | 23.7 | 7.1 |
| 1 −2 1 | 2.4754 | 36.26 | 2 | 82.8 | 1.1 | 22.9 | 6.6 |
| 2 2 1 | 2.4663 | 36.40 | 2 | 83.7 | 1.1 | 23.4 | 6.9 |
| 2 0 0 | 2.4654 | 36.41 | 2 | 129.5 | 2.7 | 34.9 | 15.3 |
| 2 2 2 | 2.4591 | 36.51 | 2 | 127.2 | 2.6 | 34.2 | 14.5 |
| 1 −2 2 | 2.4261 | 37.02 | 2 | 119.9 | 2.2 | 20.4 | 5.1 |
| 1 3 −1 | 2.4195 | 37.13 | 2 | 85.8 | 1.1 | 24.0 | 6.9 |
| 0 1 9 | 2.4043 | 37.37 | 2 | 490.3 | 36.8 | 85.5 | 87.2 |
| −1 1 7 | 2.3461 | 38.33 | 2 | 124.2 | 2.2 | 23.3 | 6.2 |
| 1 2 8 | 2.3408 | 38.42 | 2 | 95.4 | 1.3 | 28.0 | 8.9 |
| 0 3 3 | 2.2960 | 39.20 | 2 | 110.7 | 1.7 | 23.9 | 6.3 |
| 0 1 −9 | 2.2808 | 39.48 | 2 | 108.8 | 1.6 | 25.4 | 7.0 |
| 0 3 −2 | 2.2605 | 39.85 | 2 | 303.1 | 12.2 | 55.7 | 33.0 |
| 0 3 4 | 2.2332 | 40.36 | 2 | 179.8 | 4.2 | 33.3 | 11.5 |
| −1 2 5 | 2.1966 | 41.06 | 2 | 145.6 | 2.6 | 24.3 | 5.9 |
| 2 0 −4 | 2.1913 | 41.16 | 2 | 123.4 | 1.9 | 25.1 | 6.3 |
| 0 3 −3 | 2.1878 | 41.23 | 2 | 472.6 | 27.5 | 64.3 | 41.4 |
| 2 2 6 | 2.1855 | 41.28 | 2 | 116.2 | 1.7 | 24.6 | 6.0 |
| 0 1 10 | 2.1820 | 41.35 | 2 | 204.9 | 5.1 | 24.4 | 5.9 |
| 1 −2 5 | 2.1614 | 41.76 | 2 | 123.5 | 1.8 | 23.7 | 5.5 |
| 1 3 −4 | 2.1571 | 41.84 | 2 | 165.4 | 3.3 | 32.5 | 10.3 |
| 1 1 10 | 2.1457 | 42.08 | 2 | 120.6 | 1.7 | 22.7 | 5.0 |
| 2 0 6 | 2.1356 | 42.29 | 2 | 154.6 | 2.8 | 30.4 | 8.8 |
| 2 2 −4 | 2.1333 | 42.33 | 2 | 166.4 | 3.2 | 31.5 | 9.5 |
| 2 −1 0 | 2.1153 | 42.71 | 2 | 195.9 | 4.4 | 36.2 | 12.3 |
| 2 −1 1 | 2.1146 | 42.73 | 2 | 177.2 | 3.6 | 33.0 | 10.2 |
| 2 3 2 | 2.1077 | 42.87 | 2 | 212.1 | 5.1 | 39.0 | 14.2 |
| 2 3 1 | 2.1072 | 42.88 | 2 | 176.9 | 3.5 | 32.9 | 10.1 |
| −2 1 1 | 2.0974 | 43.09 | 2 | 127.7 | 1.8 | 23.5 | 5.1 |
| 2 −1 2 | 2.0951 | 43.14 | 2 | 168.2 | 3.1 | 29.0 | 7.8 |
| 2 0 −5 | 2.0887 | 43.28 | 2 | 145.3 | 2.3 | 25.5 | 6.0 |
| 2 3 0 | 2.0882 | 43.29 | 2 | 153.4 | 2.6 | 26.6 | 6.5 |
| 2 2 7 | 2.0834 | 43.40 | 2 | 150.8 | 2.5 | 27.1 | 6.7 |
| 0 1 −10 | 2.0788 | 43.50 | 2 | 138.7 | 2.1 | 27.6 | 6.9 |
| −2 1 2 | 2.0620 | 43.87 | 2 | 474.8 | 24.1 | 77.0 | 53.2 |
| 1 −2 6 | 2.0549 | 44.03 | 2 | 206.2 | 4.5 | 41.2 | 15.1 |
| 2 3 4 | 2.0544 | 44.04 | 2 | 470.0 | 23.5 | 75.8 | 51.1 |
| 2 1 −6 | 2.0331 | 44.53 | 2 | 138.5 | 2.0 | 29.6 | 7.6 |
| 2 0 7 | 2.0310 | 44.58 | 2 | 531.2 | 29.2 | 81.5 | 57.9 |
| 2 2 −5 | 2.0293 | 44.62 | 2 | 526.9 | 28.6 | 82.2 | 58.7 |
| −2 1 3 | 2.0119 | 45.02 | 2 | 192.9 | 3.8 | 25.3 | 5.5 |
| 0 3 −5 | 2.0103 | 45.06 | 2 | 146.0 | 2.1 | 24.9 | 5.3 |
| 2 3 5 | 2.0045 | 45.20 | 2 | 207.7 | 4.3 | 28.3 | 6.8 |
| −1 2 7 | 1.9841 | 45.69 | 2 | 406.3 | 16.1 | 60.1 | 30.1 |
| 2 0 −6 | 1.9834 | 45.71 | 2 | 192.7 | 3.6 | 28.3 | 6.7 |
| 1 3 8 | 1.9794 | 45.80 | 2 | 443.1 | 19.1 | 69.1 | 39.7 |
| 2 2 8 | 1.9786 | 45.82 | 2 | 197.8 | 3.8 | 28.6 | 6.8 |
| 1 0 −10 | 1.9754 | 45.90 | 2 | 184.3 | 3.3 | 38.4 | 12.2 |
| 0 2 10 | 1.9620 | 46.23 | 2 | 122.1 | 1.4 | 30.9 | 7.8 |
| 0 2 −9 | 1.9526 | 46.47 | 2 | 134.1 | 1.7 | 29.5 | 7.1 |
| 1 −2 7 | 1.9478 | 46.59 | 2 | 227.8 | 4.9 | 32.1 | 8.3 |
| 1 3 −6 | 1.9450 | 46.66 | 2 | 306.2 | 8.7 | 51.7 | 21.5 |
| 1 1 −10 | 1.9328 | 46.97 | 2 | 404.1 | 15.0 | 64.2 | 32.8 |
| 1 0 11 | 1.9323 | 46.99 | 2 | 398.0 | 14.5 | 61.6 | 30.2 |
| 2 1 −7 | 1.9174 | 47.37 | 2 | 207.2 | 3.9 | 35.6 | 10.0 |
| 2 1 9 | 1.9157 | 47.42 | 2 | 228.8 | 4.7 | 39.9 | 12.5 |
| 1 −1 10 | 1.8987 | 47.87 | 2 | 195.6 | 3.4 | 26.9 | 5.6 |
| −1 3 1 | 1.8869 | 48.19 | 2 | 439.6 | 16.7 | 60.5 | 27.9 |
| 1 4 2 | 1.8822 | 48.32 | 2 | 379.0 | 12.4 | 45.3 | 15.6 |
| −1 2 8 | 1.8784 | 48.42 | 2 | 156.5 | 2.1 | 26.8 | 5.4 |
| 1 4 0 | 1.8708 | 48.63 | 2 | 107.2 | 1.0 | 26.5 | 5.3 |
| 1 4 3 | 1.8680 | 48.71 | 2 | 168.7 | 2.4 | 26.9 | 5.4 |
| 1 −2 8 | 1.8432 | 49.41 | 2 | 285.2 | 6.7 | 39.7 | 11.5 |
| 1 4 4 | 1.8415 | 49.46 | 2 | 129.2 | 1.4 | 30.8 | 6.9 |
| 1 3 −7 | 1.8409 | 49.47 | 2 | 243.5 | 4.8 | 29.1 | 6.2 |
| 0 2 11 | 1.8265 | 49.89 | 2 | 247.8 | 4.9 | 44.3 | 14.1 |
| 1 0 −11 | 1.8262 | 49.90 | 2 | 173.0 | 2.4 | 28.6 | 5.9 |
| 1 1 12 | 1.8245 | 49.95 | 2 | 220.4 | 3.9 | 41.8 | 12.6 |
| 0 2 −10 | 1.8181 | 50.13 | 2 | 148.8 | 1.8 | 27.6 | 5.4 |
| 0 4 −1 | 1.7447 | 52.40 | 2 | 161.3 | 1.9 | 40.8 | 11.1 |
| 3 2 0 | 1.7296 | 52.89 | 2 | 130.1 | 1.2 | 34.3 | 7.7 |
| 0 4 4 | 1.7220 | 53.14 | 2 | 152.6 | 1.6 | 28.9 | 5.4 |
| 3 1 −1 | 1.7162 | 53.34 | 2 | 142.3 | 1.4 | 35.7 | 8.2 |
| 3 1 4 | 1.7089 | 53.59 | 2 | 122.9 | 1.0 | 30.3 | 5.9 |
| 0 2 −11 | 1.6981 | 53.95 | 2 | 246.8 | 4.1 | 41.4 | 10.8 |
| 3 2 5 | 1.6857 | 54.38 | 2 | 148.2 | 1.4 | 34.3 | 7.3 |
| 3 1 5 | 1.6782 | 54.64 | 2 | 160.4 | 1.7 | 31.2 | 6.0 |
| 3 1 −3 | 1.6519 | 55.59 | 2 | 316.5 | 6.3 | 45.9 | 12.7 |
| 3 2 6 | 1.6497 | 55.67 | 2 | 334.8 | 7.0 | 49.1 | 14.5 |
| 0 4 6 | 1.6467 | 55.78 | 2 | 376.7 | 8.8 | 67.7 | 27.5 |
| 3 3 1 | 1.6414 | 55.98 | 2 | 188.6 | 2.2 | 35.6 | 7.5 |
| 3 2 −3 | 1.6399 | 56.03 | 2 | 165.9 | 1.7 | 32.3 | 6.2 |
| 0 1 −13 | 1.6373 | 56.13 | 2 | 198.4 | 2.4 | 46.9 | 13.1 |
| 3 0 3 | 1.6327 | 56.30 | 2 | 281.3 | 4.8 | 34.2 | 6.9 |
| 3 3 0 | 1.6292 | 56.43 | 2 | 264.3 | 4.2 | 30.1 | 5.3 |
| 3 0 4 | 1.6121 | 57.09 | 2 | 142.5 | 1.2 | 34.9 | 7.0 |
| 0 4 7 | 1.6001 | 57.56 | 2 | 238.2 | 3.3 | 39.8 | 9.0 |
| 1 4 −6 | 1.5965 | 57.70 | 2 | 148.9 | 1.3 | 33.2 | 6.3 |
| 0 2 −12 | 1.5910 | 57.92 | 2 | 374.3 | 8.0 | 70.7 | 28.3 |
| −1 1 13 | 1.5345 | 60.26 | 2 | 285.0 | 4.2 | 45.1 | 10.8 |
| 1 2 14 | 1.5326 | 60.34 | 2 | 264.0 | 3.6 | 39.3 | 8.2 |
| 1 −4 5 | 1.4068 | 66.40 | 2 | 288.8 | 3.5 | 38.4 | 6.8 |
| 1 5 −4 | 1.4046 | 66.52 | 2 | 327.1 | 4.5 | 50.4 | 11.7 |
| 2 1 −13 | 1.3652 | 68.70 | 2 | 199.6 | 1.6 | 34.8 | 5.3 |
| 2 1 15 | 1.3640 | 68.77 | 2 | 208.5 | 1.7 | 36.6 | 5.9 |
| −3 1 6 | 1.3601 | 68.99 | 2 | 295.8 | 3.4 | 52.7 | 12.2 |
| 3 4 9 | 1.3556 | 69.26 | 2 | 271.4 | 2.8 | 45.3 | 8.9 |
| 3 −1 8 | 1.3477 | 69.72 | 2 | 188.6 | 1.4 | 34.7 | 5.2 |

### Limits

As a test, six supercells were drawn from the harmonic phonons' own distribution of displacements, with zero-point motion. This is the rms force that the harmonic constants miss in them, as a share of the whole, at the first of 100, 300 and 600 K where it passes 40%. A large share need not shift an element's mean frequency much.

| T (K) | All atoms of S14 | H | Zn | I |
| --- | --- | --- | --- | --- |
| 600 | 42% | 46% | 46% | 37% |

Texture, absorption, anomalous scattering and diffuse scattering are left out. With the force constants interpolated between the supercell's own wave vectors, S14 has imaginary modes down to 0.05i THz, which are left out of any sum that meets them. They may be artefacts of that interpolation. In S14 42% of the rms force at 600 K isn't harmonic, so its values at that temperature and above are rough. No separate long-range electric term is added to the phonons, so the splitting of longitudinal from transverse optical modes is missing at Γ and rough near it. Ordinary hydrogen gives neutrons a large incoherent background, and the deuteride's strengths would differ.
